# Simulated properties of LiInAgAuI6, polymorph S134

The nominal charges in LiInAgAuI6 are Li +1, In +3, Ag +1, Au +1 and I -1. A structure search gave the polymorphs and their orderings their names. “The learned potential” is the interatomic potential of that search. These logs supplement a report on the compound, whose other calculations supply the inputs that aren't derived here.

S134, an ordered state, as relaxed in r²SCAN+rVV10 with no U, in fractional coordinates:
P1; a 7.965, b 11.391, c 17.783, α 93.8, β 97.7, γ 110.1
Li 0.293 0.203 0.923
Li 0.643 0.868 0.260
Li 0.965 0.527 0.590
Li 0.484 0.809 0.487
In 0.963 0.027 0.087
In 0.618 0.368 0.758
In 0.460 0.531 0.088
In 0.133 0.866 0.763
Ag 0.124 0.360 0.260
Ag 0.468 0.053 0.596
Ag 0.856 0.316 0.367
Ag 0.798 0.698 0.925
Au 0.217 0.412 0.459
Au 0.709 0.206 0.502
Au 0.400 0.005 0.384
Au 0.308 0.616 0.340
I 0.205 0.411 0.961
I 0.135 0.198 0.376
I 0.796 0.025 0.555
I 0.876 0.237 0.120
I 0.294 0.064 0.044
I 0.343 0.246 0.637
I 0.676 0.418 0.471
I 0.631 0.245 0.885
I 0.455 0.388 0.207
I 0.033 0.066 0.800
I 0.577 0.094 0.277
I 0.946 0.390 0.715
I 0.692 0.904 0.965
I 0.655 0.724 0.380
I 0.320 0.600 0.566
I 0.373 0.735 0.134
I 0.800 0.570 0.055
I 0.882 0.735 0.637
I 0.189 0.890 0.475
I 0.139 0.726 0.883
I 0.975 0.901 0.213
I 0.535 0.577 0.794
I 0.965 0.548 0.291
I 0.474 0.916 0.727
Li has 4 I at 2.75–2.87 Å; In has 4 I at 2.74–2.76 Å; Ag has 4 I at 2.80–2.97 Å; Au has 2 I at 2.58–2.59 Å.
By those neighbours, the Li polyhedra share corners with one another and form isolated groups; no two In share an anion; the Ag polyhedra share edges with one another and form isolated groups; no two Au share an anion. All the bonds between cations and anions together form sheets.

A calculation below may use another cell or other axes, or relax the structure again.

## Thermal expansion and heat capacity of polymorph S134

The phonons here are calculated in the learned interatomic potential that was used for the structure search.

A harmonic crystal doesn't expand. A real one does because its frequencies change with strain, so that straining it can lower the phonons' free energy at the cost of some elastic energy. Two routes are taken. The first expands to first order about the static structure, which gives every direction. The second finds the least of the free energy over several volumes, which also gives the bulk modulus against temperature, but it keeps the static shape of the cell at each volume. Neither includes the change of frequency that the phonons' own amplitudes bring.

### Polymorph S134

The structure (P1, 40 atoms) was taken from DFT and relaxed again in the learned potential, since phonons need a structure at rest in the forces that are used. Its volume went from 37.273 to 36.319 Å³ per atom, a change of −2.6%, and the furthest that an atom moved within the cell was 0.090 Å. The conventional cell is then a = 7.842, b = 11.319 and c = 17.606 Å, with α = 94.0°, β = 97.8° and γ = 109.0°.

The force constants come from moving each of the 40 atoms of the primitive cell by ±0.02 Å along three axes, in a supercell of 200 atoms whose shortest repeat is 20.2 Å. On a mesh of 12×8×4 wave vectors, which avoids Γ, the frequencies reach 9.66 THz and average 2.98 THz. The lowest is 0.05 THz, so none is imaginary.

The mesh's modes are spread as follows, per atom of the crystal. Each mode is divided among the elements by their shares of its kinetic energy.

| Frequency (THz) | All | Li | Ag | In | I | Au |
| --- | --- | --- | --- | --- | --- | --- |
| 0.00 to 0.32 | 0.0177 | 0.0001 | 0.0018 | 0.0017 | 0.0112 | 0.0029 |
| 0.32 to 0.64 | 0.1859 | 0.0009 | 0.0247 | 0.0131 | 0.1111 | 0.0361 |
| 0.64 to 0.97 | 0.3833 | 0.0020 | 0.0389 | 0.0260 | 0.2261 | 0.0903 |
| 0.97 to 1.29 | 0.3846 | 0.0019 | 0.0383 | 0.0322 | 0.2593 | 0.0530 |
| 1.29 to 1.61 | 0.2928 | 0.0023 | 0.0270 | 0.0178 | 0.2146 | 0.0311 |
| 1.61 to 1.93 | 0.2863 | 0.0027 | 0.0144 | 0.0279 | 0.2152 | 0.0261 |
| 1.93 to 2.25 | 0.1148 | 0.0004 | 0.0088 | 0.0063 | 0.0966 | 0.0027 |
| 2.25 to 2.58 | 0.0984 | 0.0003 | 0.0198 | 0.0010 | 0.0753 | 0.0020 |
| 2.58 to 2.90 | 0.0719 | 0.0001 | 0.0192 | 0.0002 | 0.0515 | 0.0009 |
| 2.90 to 3.22 | 0.1348 | 0.0001 | 0.0401 | 0.0007 | 0.0927 | 0.0011 |
| 3.22 to 3.54 | 0.0255 | 0.0000 | 0.0117 | 0.0001 | 0.0136 | 0.0001 |
| 3.54 to 3.86 | 0.1038 | 0.0001 | 0.0482 | 0.0002 | 0.0546 | 0.0005 |
| 3.86 to 4.19 | 0.1000 | 0.0001 | 0.0040 | 0.0002 | 0.0957 | 0.0000 |
| 4.51 to 4.83 | 0.1000 | 0.0004 | 0.0020 | 0.0001 | 0.0971 | 0.0005 |
| 4.83 to 5.15 | 0.0221 | 0.0001 | 0.0000 | 0.0115 | 0.0104 | 0.0000 |
| 5.15 to 5.47 | 0.1260 | 0.0011 | 0.0002 | 0.0684 | 0.0563 | 0.0001 |
| 5.47 to 5.80 | 0.0518 | 0.0005 | 0.0001 | 0.0292 | 0.0220 | 0.0000 |
| 5.80 to 6.12 | 0.1500 | 0.0053 | 0.0003 | 0.0602 | 0.0598 | 0.0243 |
| 6.12 to 6.44 | 0.0750 | 0.0194 | 0.0003 | 0.0007 | 0.0268 | 0.0277 |
| 6.76 to 7.08 | 0.0250 | 0.0234 | 0.0001 | 0.0001 | 0.0012 | 0.0001 |
| 7.08 to 7.40 | 0.0014 | 0.0013 | 0.0000 | 0.0000 | 0.0001 | 0.0000 |
| 7.40 to 7.73 | 0.0236 | 0.0220 | 0.0000 | 0.0005 | 0.0010 | 0.0001 |
| 7.73 to 8.05 | 0.0621 | 0.0590 | 0.0000 | 0.0007 | 0.0023 | 0.0001 |
| 8.05 to 8.37 | 0.0379 | 0.0360 | 0.0000 | 0.0005 | 0.0014 | 0.0000 |
| 8.37 to 8.69 | 0.0250 | 0.0240 | 0.0000 | 0.0002 | 0.0008 | 0.0000 |
| 8.69 to 9.01 | 0.0250 | 0.0240 | 0.0000 | 0.0001 | 0.0009 | 0.0000 |
| 9.01 to 9.34 | 0.0138 | 0.0134 | 0.0000 | 0.0000 | 0.0004 | 0.0000 |
| 9.34 to 9.66 | 0.0612 | 0.0588 | 0.0000 | 0.0003 | 0.0020 | 0.0000 |

#### Heat capacity and entropy

With x = hν/kT, a mode adds k·x²eˣ/(eˣ − 1)² to the heat capacity, k[x/(eˣ − 1) − ln(1 − e⁻ˣ)] to the entropy, and hν/2 + kT ln(1 − e⁻ˣ) to the free energy. These are averaged over the mesh, and given per atom. The mean square frequency is 14.77 THz², which corresponds to a Debye temperature of (h/k)·√(5⟨ν²⟩/3) = 238 K.

| T (K) | Free energy (meV) | Energy (meV) | Entropy (k) | Cv (k) | Cv (J/(g K)) |
| --- | --- | --- | --- | --- | --- |
| 0 | 18.51 | 18.51 | 0.0000 | 0.0000 | 0.0000 |
| 30 | 17.52 | 20.11 | 1.0009 | 1.3161 | 0.0921 |
| 40 | 16.48 | 21.37 | 1.4201 | 1.5971 | 0.1118 |
| 50 | 15.09 | 22.84 | 1.8006 | 1.8133 | 0.1269 |
| 75 | 10.30 | 27.19 | 2.6141 | 2.1951 | 0.1536 |
| 100 | 3.93 | 32.20 | 3.2811 | 2.4353 | 0.1704 |
| 125 | −3.76 | 37.63 | 3.8424 | 2.5899 | 0.1813 |
| 150 | −12.57 | 43.32 | 4.3242 | 2.6922 | 0.1884 |
| 200 | −32.98 | 55.21 | 5.1170 | 2.8113 | 0.1968 |
| 250 | −56.44 | 67.47 | 5.7517 | 2.8738 | 0.2011 |
| 300 | −82.39 | 79.94 | 6.2792 | 2.9101 | 0.2037 |
| 350 | −110.44 | 92.53 | 6.7296 | 2.9328 | 0.2053 |
| 400 | −140.30 | 105.20 | 7.1223 | 2.9479 | 0.2063 |
| 450 | −171.75 | 117.92 | 7.4701 | 2.9584 | 0.2070 |
| 500 | −204.62 | 130.69 | 7.7822 | 2.9660 | 0.2076 |
| 600 | −274.09 | 156.29 | 8.3240 | 2.9761 | 0.2083 |
| 700 | −347.85 | 181.97 | 8.7832 | 2.9822 | 0.2087 |
| 800 | −425.29 | 207.68 | 9.1817 | 2.9862 | 0.2090 |
| 900 | −505.96 | 233.43 | 9.5336 | 2.9889 | 0.2092 |
| 1000 | −589.49 | 259.20 | 9.8486 | 2.9909 | 0.2093 |

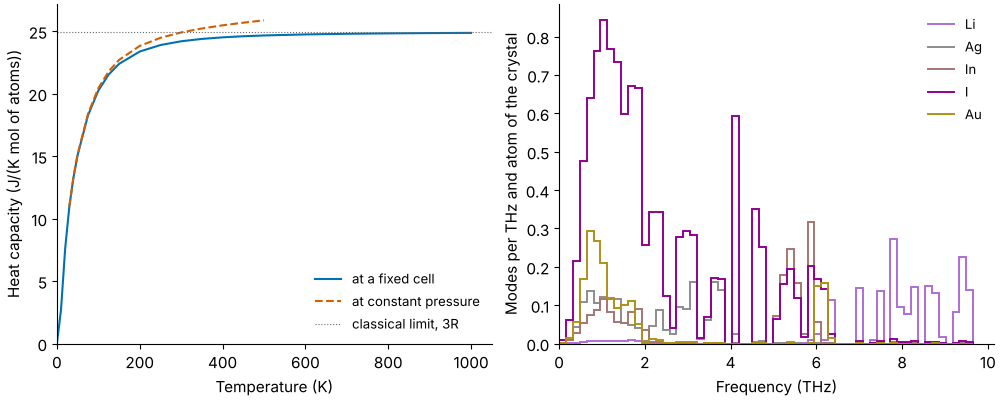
The lattice's heat capacity in S134 (left), and the density of the phonons from which it comes, divided among the elements by their shares of each mode's kinetic energy (right). The curve at constant pressure ends before the strain from warming passes 1.7% in the mean or 3% in one direction.

#### Stiffness

The cell was strained by ±0.6% in each of the six Voigt directions, with shears as engineering strains, and its atoms were relaxed each time. x, y and z are the Cartesian axes in which the conventional cell's unit vectors are a = (1.000, 0.007, −0.001), b = (−0.333, 0.943, 0.000), c = (−0.134, −0.122, 0.983). Stresses are in GPa, and positive in tension.

| Strain | xx | yy | zz | yz | xz | xy | Energy (meV/atom) | Largest shift (Å) |
| --- | --- | --- | --- | --- | --- | --- | --- | --- |
| +xx | 0.105 | 0.046 | 0.048 | −0.004 | 0.000 | 0.014 | 0.074 | 0.020 |
| −xx | −0.112 | −0.049 | −0.048 | 0.004 | 0.000 | −0.014 | 0.074 | 0.021 |
| +yy | 0.046 | 0.101 | 0.067 | 0.004 | −0.005 | −0.017 | 0.071 | 0.021 |
| −yy | −0.048 | −0.106 | −0.068 | −0.002 | 0.005 | 0.020 | 0.071 | 0.024 |
| +zz | 0.049 | 0.068 | 0.095 | 0.000 | −0.008 | 0.009 | 0.067 | 0.023 |
| −zz | −0.049 | −0.071 | −0.096 | 0.001 | 0.008 | −0.009 | 0.062 | 0.027 |
| +yz | −0.004 | 0.003 | 0.000 | 0.055 | 0.011 | −0.003 | 0.039 | 0.013 |
| −yz | 0.005 | −0.004 | 0.003 | −0.055 | −0.010 | 0.003 | 0.037 | 0.020 |
| +xz | 0.000 | −0.005 | −0.008 | 0.011 | 0.033 | −0.004 | 0.024 | 0.010 |
| −xz | 0.000 | 0.004 | 0.011 | −0.010 | −0.033 | 0.004 | 0.022 | 0.012 |
| +xy | 0.014 | −0.018 | 0.009 | −0.003 | −0.004 | 0.034 | 0.025 | 0.010 |
| −xy | −0.014 | 0.018 | −0.006 | 0.004 | 0.004 | −0.034 | 0.023 | 0.016 |

Each column of the stiffness is the difference between two such stresses over 0.012. So C₁₁ = (0.105 − (−0.112))/0.012 = 18.1 GPa. Making the matrix symmetric and giving it the relaxed structure's symmetry changes no entry by more than 0.2 GPa.

| C (GPa) | xx | yy | zz | yz | xz | xy |
| --- | --- | --- | --- | --- | --- | --- |
| xx | 18.1 | 7.9 | 8.1 | −0.7 | 0.0 | 2.3 |
| yy | 7.9 | 17.2 | 11.4 | 0.5 | −0.8 | −3.0 |
| zz | 8.1 | 11.4 | 15.9 | −0.2 | −1.4 | 1.3 |
| yz | −0.7 | 0.5 | −0.2 | 9.1 | 1.7 | −0.5 |
| xz | 0.0 | −0.8 | −1.4 | 1.7 | 5.5 | −0.7 |
| xy | 2.3 | −3.0 | 1.3 | −0.5 | −0.7 | 5.7 |

Its least eigenvalue is 2.0 GPa, so it resists every strain. Its inverse is the compliance S, and one over the sum of S's upper left nine entries is the static bulk modulus under even pressure, 11.6 GPa.

#### Grüneisen parameters

The force constants were calculated again in each of the twelve strained cells. A mode with eigenvector e and angular frequency ω then has γᵢ = −⟨e|∂D/∂εᵢ|e⟩/(2ω²) = −∂ln ω/∂εᵢ, where D is the dynamical matrix, and its volume parameter is the mean of γ along x, y and z. The optical modes at Γ are these. Modes within 0.005 THz share their mean. No separate long-range electric term is added to the phonons, so the splitting of longitudinal from transverse optical modes is missing at Γ and rough near it.

| Mode | THz | Mostly | γ xx | γ yy | γ zz | γ volume |
| --- | --- | --- | --- | --- | --- | --- |
| 4 | 0.48 | I 57% | 5.71 | −3.09 | −0.76 | 0.62 |
| 5 | 0.50 | I 61% | 2.01 | 1.30 | 2.26 | 1.86 |
| 6 | 0.52 | I 69% | 2.79 | 1.83 | 2.81 | 2.47 |
| 7 | 0.58 | I 81% | 2.34 | −1.10 | −0.38 | 0.29 |
| 8 | 0.63 | I 46% | 0.12 | −1.12 | −1.02 | −0.68 |
| 9 | 0.65 | I 55% | 0.58 | 0.25 | 0.93 | 0.59 |
| 10 | 0.68 | I 48% | 0.88 | 0.61 | 1.32 | 0.94 |
| 11 | 0.70 | I 54% | 0.67 | 0.22 | 1.41 | 0.76 |
| 12 | 0.71 | I 59% | 1.40 | 1.65 | 1.69 | 1.58 |
| 13 | 0.73 | I 57% | 2.15 | 1.73 | 2.53 | 2.14 |
| 14 | 0.76 | I 70% | 3.07 | 1.21 | 1.01 | 1.77 |
| 15 | 0.77 | I 48% | 0.63 | 0.29 | 1.14 | 0.69 |
| 16 | 0.77 | I 55% | 0.63 | 0.29 | 1.14 | 0.69 |
| 17 | 0.81 | I 57% | 1.87 | 0.80 | 0.93 | 1.20 |
| 18 | 0.84 | I 57% | 1.94 | 1.15 | 2.19 | 1.76 |
| 19 | 0.85 | I 64% | 1.28 | 1.24 | 2.57 | 1.70 |
| 20 | 0.87 | I 59% | 0.82 | 0.78 | 1.83 | 1.14 |
| 21 | 0.90 | Au 50% | 0.57 | 0.66 | 1.70 | 0.98 |
| 22 | 0.92 | I 68% | 0.77 | 0.65 | 1.73 | 1.05 |
| 23 | 0.95 | I 65% | 1.60 | 0.61 | 1.50 | 1.23 |
| 24 | 0.96 | I 72% | 1.01 | 0.85 | 0.86 | 0.91 |
| 25 | 0.99 | I 74% | 1.77 | 1.19 | 1.64 | 1.53 |
| 26 | 1.00 | I 65% | 0.94 | 1.39 | 0.70 | 1.01 |
| 27 | 1.02 | I 68% | 1.09 | 1.38 | 1.77 | 1.41 |
| 28 | 1.04 | I 60% | 0.91 | 1.14 | 0.90 | 0.98 |
| 29 | 1.06 | I 60% | 1.39 | 1.18 | 0.83 | 1.13 |
| 30 | 1.07 | I 58% | 1.22 | 1.94 | 1.42 | 1.53 |
| 31 | 1.10 | I 70% | 1.66 | 2.01 | 1.65 | 1.77 |
| 32 | 1.11 | I 70% | 1.06 | 1.58 | 1.02 | 1.22 |
| 33 | 1.16 | I 65% | 1.28 | 1.60 | 0.96 | 1.28 |
| 34 | 1.19 | I 68% | 1.14 | 1.38 | 1.50 | 1.34 |
| 35 | 1.20 | I 63% | 1.02 | 1.49 | 0.94 | 1.15 |
| 36 | 1.24 | I 74% | 1.38 | 1.42 | 1.88 | 1.56 |
| 37 | 1.24 | I 76% | 1.38 | 1.42 | 1.88 | 1.56 |
| 38 | 1.26 | I 66% | 1.01 | 1.67 | 1.68 | 1.45 |
| 39 | 1.28 | I 62% | 1.59 | 1.68 | 1.55 | 1.61 |
| 40 | 1.30 | I 86% | 1.59 | 1.97 | 2.13 | 1.89 |
| 41 | 1.35 | I 60% | 1.73 | 1.43 | 1.79 | 1.65 |
| 42 | 1.36 | I 67% | 1.26 | 1.98 | 2.00 | 1.74 |
| 43 | 1.41 | I 75% | 2.21 | 1.72 | 2.04 | 1.99 |
| 44 | 1.43 | I 89% | 1.59 | 2.65 | 2.41 | 2.21 |
| 45 | 1.48 | I 55% | 0.37 | 1.34 | 1.01 | 0.91 |
| 46 | 1.48 | I 80% | 1.21 | 1.35 | 1.20 | 1.25 |
| 47 | 1.52 | I 78% | 0.71 | 0.69 | 0.88 | 0.76 |
| 48 | 1.53 | I 68% | 0.23 | 1.12 | 0.89 | 0.75 |
| 49 | 1.58 | I 73% | 0.45 | 1.44 | 1.08 | 0.99 |
| 50 | 1.59 | I 73% | 0.73 | 1.54 | 1.47 | 1.24 |
| 51 | 1.63 | I 68% | 1.64 | 1.32 | 1.64 | 1.53 |
| 52 | 1.65 | I 77% | 0.58 | 0.95 | 0.61 | 0.71 |
| 53 | 1.66 | I 66% | 0.73 | 0.84 | 1.09 | 0.88 |
| 54 | 1.68 | I 79% | 0.55 | 0.69 | 0.63 | 0.63 |
| 55 | 1.71 | I 71% | 0.30 | 0.80 | 1.25 | 0.78 |
| 56 | 1.73 | I 77% | 0.63 | 1.03 | 1.02 | 0.89 |
| 57 | 1.74 | I 85% | 0.57 | 1.13 | 1.29 | 0.99 |
| 58 | 1.76 | I 83% | 0.73 | 1.31 | 0.99 | 1.01 |
| 59 | 1.80 | I 79% | 0.78 | 0.79 | 0.76 | 0.78 |
| 60 | 1.82 | I 63% | 0.74 | 1.23 | 1.41 | 1.13 |
| 61 | 1.84 | I 81% | 0.54 | 0.43 | 0.67 | 0.55 |
| 62 | 1.93 | I 84% | 0.37 | 0.67 | 0.79 | 0.61 |
| 63 | 1.96 | I 74% | 0.73 | 1.00 | 0.82 | 0.85 |
| 64 | 2.04 | I 85% | 0.89 | 0.99 | 0.76 | 0.88 |
| 65 | 2.12 | I 88% | 0.89 | 1.44 | 0.87 | 1.07 |
| 66 | 2.20 | I 85% | 1.11 | 1.41 | 1.12 | 1.21 |
| 67 | 2.24 | I 76% | 0.57 | 0.49 | 0.30 | 0.45 |
| 68 | 2.31 | I 88% | 1.12 | 0.96 | 0.89 | 0.99 |
| 69 | 2.36 | I 57% | 1.59 | 1.13 | 1.08 | 1.27 |
| 70 | 2.44 | I 93% | 1.09 | 1.13 | 1.06 | 1.09 |
| 71 | 2.59 | I 63% | 1.43 | 1.13 | 1.20 | 1.25 |
| 72 | 2.78 | I 71% | 1.03 | 1.08 | 1.06 | 1.06 |
| 73 | 2.86 | I 80% | 0.78 | 1.00 | 1.10 | 0.96 |
| 74 | 2.89 | I 74% | 0.79 | 1.12 | 1.34 | 1.08 |
| 75 | 2.97 | I 77% | 0.97 | 1.10 | 1.07 | 1.05 |
| 76 | 3.03 | I 68% | 0.78 | 1.13 | 1.33 | 1.08 |
| 77 | 3.11 | I 55% | 0.82 | 1.14 | 1.01 | 0.99 |
| 78 | 3.13 | I 77% | 0.89 | 0.97 | 1.18 | 1.01 |
| 79 | 3.22 | I 58% | 0.34 | 0.71 | 0.48 | 0.51 |
| 80 | 3.54 | I 50% | 0.75 | 0.59 | 0.32 | 0.55 |
| 81 | 3.56 | I 54% | 0.72 | 0.80 | 0.44 | 0.66 |
| 82 | 3.59 | Ag 50% | 0.94 | 1.19 | 1.52 | 1.22 |
| 83 | 3.77 | I 54% | 1.62 | 0.52 | 1.01 | 1.05 |
| 84 | 3.79 | I 54% | 1.05 | 0.68 | 0.66 | 0.80 |
| 85 | 4.05 | I 97% | 0.35 | 0.27 | 0.29 | 0.30 |
| 86 | 4.08 | I 95% | 0.46 | 0.33 | 0.33 | 0.38 |
| 87 | 4.09 | I 99% | 0.35 | 0.33 | 0.31 | 0.33 |
| 88 | 4.15 | I 93% | 0.47 | 0.42 | 0.43 | 0.44 |
| 89 | 4.55 | I 98% | 0.04 | 0.33 | 0.31 | 0.22 |
| 90 | 4.59 | I 98% | 0.17 | 0.39 | 0.28 | 0.28 |
| 91 | 4.69 | I 95% | 0.38 | 0.47 | 0.26 | 0.37 |
| 92 | 4.71 | I 97% | 0.61 | 0.44 | 0.30 | 0.45 |
| 93 | 5.09 | In 51% | 0.32 | −0.14 | 0.41 | 0.19 |
| 94 | 5.17 | In 51% | 0.34 | −0.06 | 0.40 | 0.23 |
| 95 | 5.29 | In 54% | 0.33 | 0.00 | 0.29 | 0.21 |
| 96 | 5.37 | In 54% | 0.24 | 0.08 | 0.22 | 0.18 |
| 97 | 5.43 | In 56% | 0.23 | 0.30 | −0.06 | 0.16 |
| 98 | 5.45 | In 56% | 0.25 | 0.43 | 0.01 | 0.23 |
| 99 | 5.47 | In 55% | 0.29 | 0.30 | 0.03 | 0.21 |
| 100 | 5.72 | In 58% | 0.25 | 0.37 | −0.06 | 0.18 |
| 101 | 5.82 | In 60% | 0.29 | 0.47 | 0.45 | 0.40 |
| 102 | 5.85 | In 61% | 0.33 | 0.42 | 0.40 | 0.38 |
| 103 | 5.88 | In 60% | 0.31 | 0.47 | 0.49 | 0.42 |
| 104 | 5.94 | In 61% | 0.30 | 0.38 | 0.40 | 0.36 |
| 105 | 6.06 | Au 49% | 0.00 | 0.47 | 0.22 | 0.23 |
| 106 | 6.12 | Au 50% | 0.11 | 0.45 | 0.21 | 0.26 |
| 107 | 6.16 | Au 52% | 0.22 | 0.31 | 0.21 | 0.25 |
| 108 | 6.21 | Au 50% | 0.44 | 0.40 | 0.19 | 0.34 |
| 109 | 6.44 | Li 78% | 0.14 | 1.56 | 0.03 | 0.58 |
| 110 | 6.94 | Li 94% | 0.85 | 2.39 | 1.25 | 1.50 |
| 111 | 7.42 | Li 93% | 0.17 | 1.18 | 1.13 | 0.83 |
| 112 | 7.79 | Li 95% | 0.55 | 0.86 | 0.47 | 0.62 |
| 113 | 7.84 | Li 95% | 0.88 | −0.16 | 0.40 | 0.37 |
| 114 | 8.08 | Li 95% | 1.57 | 0.55 | 0.61 | 0.91 |
| 115 | 8.24 | Li 95% | 0.70 | 0.57 | 1.52 | 0.93 |
| 116 | 8.66 | Li 96% | 0.79 | 1.68 | 0.82 | 1.10 |
| 117 | 8.83 | Li 96% | 1.13 | 1.69 | 1.29 | 1.37 |
| 118 | 9.30 | Li 97% | 1.13 | 1.05 | 0.97 | 1.05 |
| 119 | 9.36 | Li 97% | 1.32 | 1.08 | 1.50 | 1.30 |
| 120 | 9.49 | Li 96% | 1.02 | 1.45 | 1.57 | 1.35 |

Over the whole mesh, with the branches numbered by frequency at each wave vector:

| Branch | Range (THz) | Mean γ | Its standard deviation | Heat capacity at 300 K (k) | Mostly |
| --- | --- | --- | --- | --- | --- |
| 1 | 0.05 to 0.51 | 1.89 | 1.28 | 0.974 | I 63% |
| 2 | 0.11 to 0.54 | 1.84 | 0.80 | 1.000 | I 63% |
| 3 | 0.18 to 0.57 | 1.80 | 0.66 | 1.000 | I 62% |
| 4 | 0.37 to 0.59 | 1.57 | 0.48 | 0.999 | I 60% |
| 5 | 0.45 to 0.61 | 1.52 | 0.44 | 0.999 | I 58% |
| 6 | 0.49 to 0.63 | 1.52 | 0.45 | 0.999 | I 60% |
| 7 | 0.53 to 0.65 | 1.33 | 0.39 | 0.999 | I 58% |
| 8 | 0.57 to 0.69 | 1.30 | 0.43 | 0.999 | I 57% |
| 9 | 0.60 to 0.71 | 1.26 | 0.51 | 0.999 | I 57% |
| 10 | 0.62 to 0.72 | 1.20 | 0.50 | 0.999 | I 56% |
| 11 | 0.65 to 0.74 | 1.19 | 0.44 | 0.999 | I 55% |
| 12 | 0.68 to 0.75 | 1.16 | 0.42 | 0.999 | I 56% |
| 13 | 0.71 to 0.77 | 1.13 | 0.39 | 0.999 | I 55% |
| 14 | 0.74 to 0.79 | 1.33 | 0.34 | 0.999 | I 56% |
| 15 | 0.76 to 0.81 | 1.30 | 0.41 | 0.999 | I 56% |
| 16 | 0.78 to 0.83 | 1.30 | 0.37 | 0.999 | I 56% |
| 17 | 0.80 to 0.85 | 1.31 | 0.33 | 0.999 | I 57% |
| 18 | 0.82 to 0.87 | 1.28 | 0.32 | 0.998 | I 57% |
| 19 | 0.85 to 0.89 | 1.42 | 0.31 | 0.998 | I 62% |
| 20 | 0.87 to 0.90 | 1.35 | 0.26 | 0.998 | I 62% |
| 21 | 0.89 to 0.93 | 1.39 | 0.30 | 0.998 | I 63% |
| 22 | 0.90 to 0.95 | 1.22 | 0.24 | 0.998 | I 66% |
| 23 | 0.93 to 0.97 | 1.31 | 0.28 | 0.998 | I 67% |
| 24 | 0.94 to 0.99 | 1.27 | 0.22 | 0.998 | I 67% |
| 25 | 0.96 to 1.00 | 1.20 | 0.21 | 0.998 | I 66% |
| 26 | 0.98 to 1.03 | 1.21 | 0.19 | 0.998 | I 66% |
| 27 | 1.00 to 1.04 | 1.26 | 0.17 | 0.998 | I 66% |
| 28 | 1.02 to 1.06 | 1.31 | 0.19 | 0.998 | I 65% |
| 29 | 1.04 to 1.08 | 1.25 | 0.21 | 0.998 | I 64% |
| 30 | 1.06 to 1.10 | 1.23 | 0.17 | 0.998 | I 63% |
| 31 | 1.08 to 1.12 | 1.29 | 0.24 | 0.997 | I 64% |
| 32 | 1.10 to 1.14 | 1.28 | 0.19 | 0.997 | I 64% |
| 33 | 1.12 to 1.17 | 1.40 | 0.16 | 0.997 | I 69% |
| 34 | 1.15 to 1.19 | 1.45 | 0.14 | 0.997 | I 71% |
| 35 | 1.17 to 1.21 | 1.53 | 0.18 | 0.997 | I 70% |
| 36 | 1.18 to 1.24 | 1.59 | 0.16 | 0.997 | I 70% |
| 37 | 1.21 to 1.26 | 1.49 | 0.19 | 0.997 | I 70% |
| 38 | 1.24 to 1.28 | 1.49 | 0.17 | 0.997 | I 71% |
| 39 | 1.26 to 1.30 | 1.47 | 0.21 | 0.997 | I 73% |
| 40 | 1.29 to 1.32 | 1.39 | 0.21 | 0.996 | I 71% |
| 41 | 1.30 to 1.34 | 1.41 | 0.21 | 0.996 | I 71% |
| 42 | 1.33 to 1.37 | 1.55 | 0.18 | 0.996 | I 73% |
| 43 | 1.35 to 1.41 | 1.50 | 0.25 | 0.996 | I 74% |
| 44 | 1.38 to 1.44 | 1.56 | 0.23 | 0.996 | I 75% |
| 45 | 1.40 to 1.47 | 1.62 | 0.24 | 0.996 | I 74% |
| 46 | 1.41 to 1.49 | 1.39 | 0.24 | 0.995 | I 74% |
| 47 | 1.45 to 1.53 | 1.19 | 0.21 | 0.995 | I 75% |
| 48 | 1.47 to 1.55 | 1.05 | 0.24 | 0.995 | I 75% |
| 49 | 1.51 to 1.59 | 1.06 | 0.20 | 0.995 | I 73% |
| 50 | 1.53 to 1.61 | 1.12 | 0.20 | 0.995 | I 73% |
| 51 | 1.57 to 1.64 | 1.06 | 0.21 | 0.995 | I 71% |
| 52 | 1.61 to 1.66 | 1.05 | 0.19 | 0.994 | I 67% |
| 53 | 1.65 to 1.69 | 1.00 | 0.19 | 0.994 | I 71% |
| 54 | 1.68 to 1.72 | 0.91 | 0.19 | 0.994 | I 72% |
| 55 | 1.70 to 1.75 | 0.81 | 0.14 | 0.994 | I 75% |
| 56 | 1.72 to 1.78 | 0.78 | 0.11 | 0.994 | I 76% |
| 57 | 1.75 to 1.81 | 0.78 | 0.12 | 0.993 | I 78% |
| 58 | 1.76 to 1.83 | 0.83 | 0.18 | 0.993 | I 77% |
| 59 | 1.80 to 1.86 | 0.81 | 0.12 | 0.993 | I 74% |
| 60 | 1.82 to 1.87 | 0.84 | 0.10 | 0.993 | I 77% |
| 61 | 1.83 to 1.90 | 0.85 | 0.09 | 0.993 | I 80% |
| 62 | 1.89 to 1.93 | 0.77 | 0.06 | 0.992 | I 82% |
| 63 | 1.93 to 1.97 | 0.77 | 0.05 | 0.992 | I 83% |
| 64 | 1.98 to 2.04 | 0.85 | 0.03 | 0.991 | I 86% |
| 65 | 2.12 to 2.15 | 1.09 | 0.07 | 0.990 | I 84% |
| 66 | 2.16 to 2.23 | 1.11 | 0.07 | 0.990 | I 88% |
| 67 | 2.24 to 2.27 | 0.54 | 0.06 | 0.989 | I 77% |
| 68 | 2.27 to 2.32 | 1.02 | 0.06 | 0.989 | I 82% |
| 69 | 2.33 to 2.39 | 1.23 | 0.04 | 0.988 | I 66% |
| 70 | 2.36 to 2.44 | 1.10 | 0.07 | 0.988 | I 91% |
| 71 | 2.56 to 2.59 | 1.17 | 0.04 | 0.986 | I 61% |
| 72 | 2.78 to 2.80 | 1.09 | 0.03 | 0.984 | I 67% |
| 73 | 2.83 to 2.86 | 0.96 | 0.04 | 0.983 | I 79% |
| 74 | 2.88 to 2.91 | 1.10 | 0.03 | 0.982 | I 76% |
| 75 | 2.95 to 2.98 | 1.01 | 0.03 | 0.981 | I 78% |
| 76 | 3.03 to 3.07 | 1.08 | 0.02 | 0.980 | I 71% |
| 77 | 3.08 to 3.12 | 0.99 | 0.03 | 0.980 | I 59% |
| 78 | 3.12 to 3.18 | 1.02 | 0.03 | 0.979 | I 70% |
| 79 | 3.19 to 3.23 | 0.51 | 0.03 | 0.978 | I 59% |
| 80 | 3.53 to 3.54 | 0.66 | 0.05 | 0.974 | I 52% |
| 81 | 3.55 to 3.58 | 0.59 | 0.05 | 0.973 | I 51% |
| 82 | 3.59 to 3.61 | 1.15 | 0.03 | 0.973 | I 51% |
| 83 | 3.77 to 3.77 | 1.01 | 0.02 | 0.970 | I 54% |
| 84 | 3.79 to 3.81 | 0.80 | 0.01 | 0.970 | I 55% |
| 85 | 4.05 to 4.06 | 0.32 | 0.01 | 0.966 | I 97% |
| 86 | 4.08 to 4.09 | 0.35 | 0.01 | 0.965 | I 97% |
| 87 | 4.09 to 4.10 | 0.36 | 0.01 | 0.965 | I 96% |
| 88 | 4.12 to 4.15 | 0.43 | 0.01 | 0.964 | I 93% |
| 89 | 4.55 to 4.56 | 0.22 | 0.00 | 0.957 | I 98% |
| 90 | 4.59 to 4.62 | 0.29 | 0.01 | 0.956 | I 98% |
| 91 | 4.66 to 4.69 | 0.39 | 0.01 | 0.955 | I 97% |
| 92 | 4.68 to 4.73 | 0.39 | 0.03 | 0.954 | I 96% |
| 93 | 5.09 to 5.16 | 0.17 | 0.01 | 0.946 | In 52% |
| 94 | 5.16 to 5.24 | 0.23 | 0.01 | 0.944 | In 52% |
| 95 | 5.25 to 5.30 | 0.19 | 0.02 | 0.943 | In 54% |
| 96 | 5.30 to 5.39 | 0.20 | 0.02 | 0.941 | In 54% |
| 97 | 5.43 to 5.47 | 0.18 | 0.01 | 0.939 | In 56% |
| 98 | 5.45 to 5.48 | 0.20 | 0.02 | 0.939 | In 56% |
| 99 | 5.47 to 5.54 | 0.21 | 0.01 | 0.938 | In 56% |
| 100 | 5.54 to 5.71 | 0.19 | 0.02 | 0.936 | In 57% |
| 101 | 5.82 to 5.90 | 0.40 | 0.01 | 0.930 | In 60% |
| 102 | 5.85 to 5.93 | 0.40 | 0.01 | 0.929 | In 60% |
| 103 | 5.88 to 5.95 | 0.39 | 0.02 | 0.928 | In 60% |
| 104 | 5.93 to 6.05 | 0.40 | 0.03 | 0.927 | In 58% |
| 105 | 6.06 to 6.09 | 0.24 | 0.01 | 0.925 | Au 48% |
| 106 | 6.09 to 6.12 | 0.26 | 0.01 | 0.924 | Au 48% |
| 107 | 6.16 to 6.18 | 0.24 | 0.00 | 0.923 | Au 52% |
| 108 | 6.21 to 6.23 | 0.36 | 0.01 | 0.921 | Au 49% |
| 109 | 6.40 to 6.44 | 0.57 | 0.01 | 0.917 | Li 73% |
| 110 | 6.94 to 7.04 | 1.46 | 0.02 | 0.902 | Li 94% |
| 111 | 7.40 to 7.47 | 0.88 | 0.03 | 0.890 | Li 93% |
| 112 | 7.77 to 7.85 | 0.57 | 0.10 | 0.880 | Li 95% |
| 113 | 7.83 to 7.92 | 0.41 | 0.07 | 0.878 | Li 95% |
| 114 | 8.01 to 8.09 | 0.88 | 0.02 | 0.873 | Li 95% |
| 115 | 8.23 to 8.33 | 0.93 | 0.02 | 0.866 | Li 95% |
| 116 | 8.62 to 8.66 | 1.10 | 0.01 | 0.855 | Li 96% |
| 117 | 8.82 to 8.86 | 1.34 | 0.02 | 0.849 | Li 96% |
| 118 | 9.28 to 9.39 | 1.14 | 0.04 | 0.833 | Li 97% |
| 119 | 9.36 to 9.55 | 1.22 | 0.06 | 0.829 | Li 96% |
| 120 | 9.48 to 9.66 | 1.31 | 0.05 | 0.827 | Li 96% |

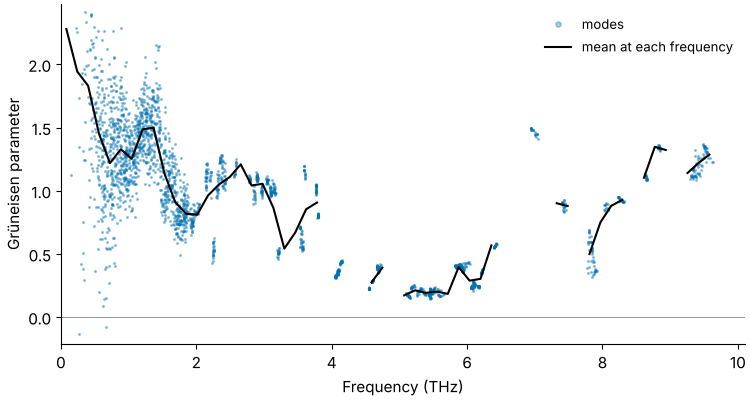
The volume Grüneisen parameters of 2,500 modes of S134 picked at random from the mesh, of which 18 lie outside the plot. A positive one softens as the crystal swells. Modes with a negative one hold 0.1% of the heat capacity at 300 K.

#### Expansion to first order

Warming at a fixed cell builds up a thermal pressure, positive in compression, whose slope with temperature is Σ c·γᵢ/V over the modes, where c is a mode's heat capacity. Letting the cell yield turns that into α = S·Σ c·γ/V. At 300 K, Cv = 2.9101 k per atom and V = 36.319 Å³ per atom, so Cv/V = 1.1063 MPa/K.

| Direction | γ, weighted by heat capacity | Thermal pressure's slope (MPa/K) | α (10⁻⁶/K) |
| --- | --- | --- | --- |
| xx | 1.033 | 1.143 | 36.52 |
| yy | 0.941 | 1.041 | 24.44 |
| zz | 1.016 | 1.124 | 32.16 |
| yz | 0.038 | 0.042 | 9.92 |
| xz | −0.115 | −0.127 | −12.38 |
| xy | 0.135 | 0.150 | 16.44 |

The first three add up to a volume coefficient of 93.1×10⁻⁶/K, and the shears are engineering strains. The tensor's principal values are 16.8, 34.2, 42.1×10⁻⁶/K. Zero-point motion alone swells the static cell by 0.53% in volume. The heat capacity at constant pressure adds T·V·α·C·α, which is 0.0851 k per atom at 300 K.

| T (K) | γ = αBV/Cv | α along a (10⁻⁶/K) | along b | along c | α volume | Volume over the static one (%) | Cp (J/(K mol of atoms)) |
| --- | --- | --- | --- | --- | --- | --- | --- |
| 30 | 1.249 | 26.62 | 5.06 | 23.25 | 53.92 | 0.610 | 10.967 |
| 40 | 1.197 | 28.76 | 7.88 | 25.93 | 62.72 | 0.669 | 13.322 |
| 50 | 1.154 | 30.27 | 9.92 | 27.61 | 68.62 | 0.735 | 15.142 |
| 75 | 1.077 | 32.62 | 13.45 | 29.78 | 77.54 | 0.919 | 18.374 |
| 100 | 1.036 | 33.97 | 15.76 | 30.82 | 82.72 | 1.119 | 20.435 |
| 125 | 1.013 | 34.83 | 17.30 | 31.46 | 86.04 | 1.331 | 21.785 |
| 150 | 1.000 | 35.40 | 18.34 | 31.88 | 88.26 | 1.549 | 22.702 |
| 200 | 0.986 | 36.08 | 19.58 | 32.39 | 90.90 | 1.997 | 23.824 |
| 250 | 0.979 | 36.44 | 20.24 | 32.66 | 92.30 | 2.456 | 24.473 |
| 300 | 0.976 | 36.65 | 20.62 | 32.83 | 93.12 | 2.919 | 24.903 |
| 350 | 0.973 | 36.79 | 20.86 | 32.93 | 93.64 | 3.386 | 25.219 |
| 400 | 0.972 | 36.87 | 21.02 | 33.00 | 93.99 | 3.855 | 25.471 |
| 450 | 0.971 | 36.94 | 21.14 | 33.05 | 94.23 | 4.326 | 25.684 |
| 500 | 0.970 | 36.98 | 21.22 | 33.09 | 94.40 | 4.798 | 25.872 |

Under 30 K the mesh is too coarse for the few modes that count. By 600 K the strain from warming has passed 1.7% in the mean or 3% in one direction, and a theory of first order gives no value.

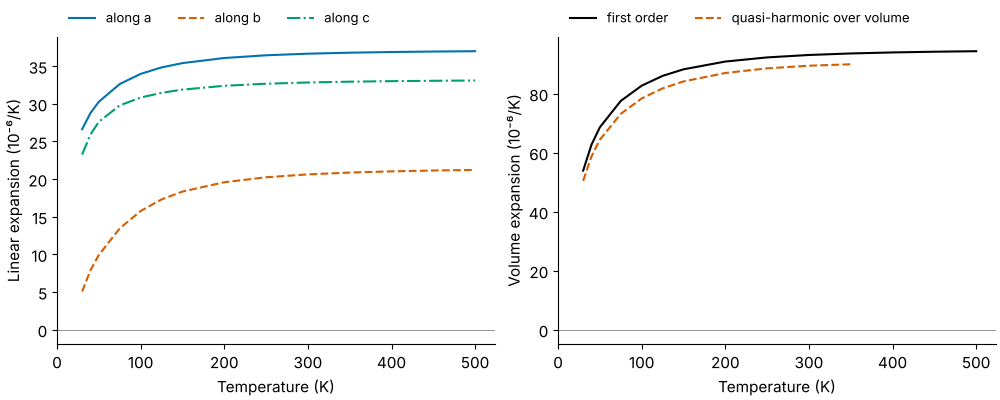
The coefficients of thermal expansion of S134, along the conventional cell's axes to first order (left) and of its volume (right). The first-order curves end before the strain from warming passes 1.7% in the mean or 3% in one direction. The quasi-harmonic curve ends where its least free energy leaves the volumes in the fit, or at 1,000 K.

#### The quasi-harmonic approximation over volume

At each of these volumes the cell's shape and the atoms were relaxed in the static potential, and the phonons were calculated again. Energies are in meV per atom, the static one being measured from the static minimum.

| Change (%) | Volume (Å³/atom) | Static energy | Static pressure (GPa) | Lowest mode (THz) | Mean (THz) | Phonons' free energy at 0 K | 300 K | 600 K | 900 K | In the fit |
| --- | --- | --- | --- | --- | --- | --- | --- | --- | --- | --- |
| −3.5 | 35.048 | 1.79 | 0.477 | 0.07 | 3.068 | 19.03 | −79.59 | −268.58 | −497.73 | yes |
| −2.0 | 35.593 | 0.56 | 0.255 | 0.06 | 3.030 | 18.80 | −80.76 | −270.89 | −501.18 | yes |
| −1.0 | 35.956 | 0.13 | 0.121 | 0.06 | 3.008 | 18.66 | −81.44 | −272.21 | −503.14 | yes |
| 0.0 | 36.319 | 0.00 | 0.000 | 0.05 | 2.983 | 18.51 | −82.39 | −274.09 | −505.96 | yes |
| 1.0 | 36.682 | 0.13 | −0.112 | 0.05 | 2.963 | 18.38 | −82.94 | −275.15 | −507.54 | yes |
| 2.0 | 37.045 | 0.50 | −0.214 | 0.05 | 2.943 | 18.26 | −83.64 | −276.52 | −509.59 | yes |
| 3.5 | 37.590 | 1.46 | −0.348 | 0.04 | 2.914 | 18.08 | −84.66 | −278.52 | −512.57 | yes |
| 5.0 | 38.135 | 2.84 | −0.461 | 0.03i | 2.887 | 17.91 | −85.69 | −280.55 | −515.60 | no |
| 7.0 | 38.861 | 5.22 | −0.581 | 0.06i | 2.855 | 17.71 | −86.96 | −283.05 | −519.34 | no |
| 9.5 | 39.769 | 8.83 | −0.686 | 0.08i | 2.824 | 17.52 | −88.32 | −285.73 | −523.33 | no |

Modes that are imaginary or under 0.1 THz are left out of the sums, and take their entropy with them. So the fit uses the longest run of volumes round the static one in which a real lowest mode keeps a third of its frequency, the share that is left out changes by under 0.05%, the cell relaxed, and the results lie on smooth curves.

The static energy is fitted by a third-order Birch–Murnaghan curve, which gives the calculated pressures within 0.01 GPa, and the phonons' free energy by a parabola, which misses it at 300 K by at most 0.131 meV per atom. Their sum F is least at the equilibrium volume. There B = V·∂²F/∂V², α = (∂s/∂V)/B with s the entropy, and Cp = Cv + T·V·B·α².

| T (K) | Volume (Å³/atom) | B (GPa) | α volume (10⁻⁶/K) | The same to first order | Cp (J/(K mol of atoms)) |
| --- | --- | --- | --- | --- | --- |
| 0 | 36.5020 | 11.5 | 0.0 | 0.0 | 0.000 |
| 50 | 36.5725 | 11.3 | 64.4 | 68.6 | 15.165 |
| 75 | 36.6355 | 11.2 | 73.2 | 77.5 | 18.388 |
| 100 | 36.7054 | 11.1 | 78.4 | 82.7 | 20.438 |
| 125 | 36.7791 | 11.0 | 81.8 | 86.0 | 21.776 |
| 150 | 36.8554 | 10.9 | 84.2 | 88.3 | 22.677 |
| 200 | 37.0136 | 10.7 | 87.0 | 90.9 | 23.766 |
| 250 | 37.1770 | 10.5 | 88.6 | 92.3 | 24.380 |
| 300 | 37.3429 | 10.3 | 89.5 | 93.1 | 24.772 |
| 350 | 37.5106 | 10.1 | 90.0 | 93.6 | 25.048 |

By 400 K the least free energy has left the volumes in the fit, and no value is given.

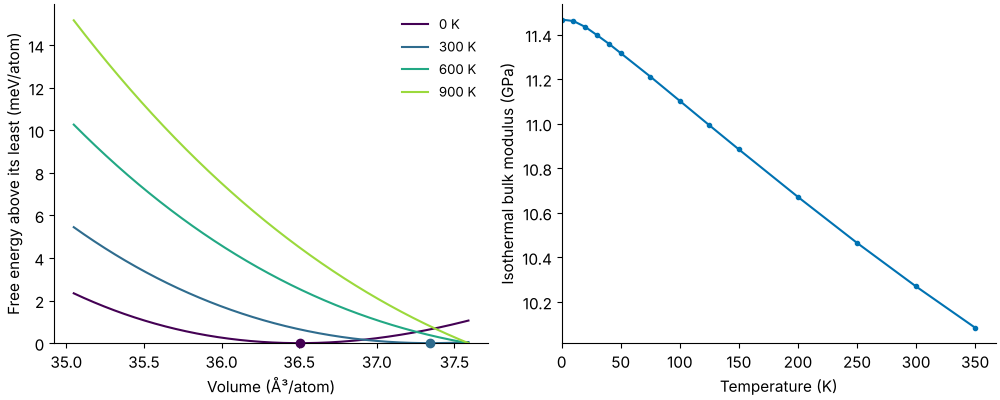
The fitted quasi-harmonic free energy of S134 against volume, each curve measured from its own lowest value, with a dot on each minimum that lies inside the range (left). The bulk modulus is the curvature at the minimum (right).

#### Error bars

The first-order calculation was repeated with a supercell of 120 atoms, a mesh of 8×6×4 and strains of ±1.0%. Its lowest mode is 0.08i THz. At 300 K the two runs give the following.

| Run | α along a (10⁻⁶/K) | along b | along c | α volume | γ = αBV/Cv | Static B (GPa) | Cp (J/(K mol of atoms)) | Entropy (J/(K mol of atoms)) |
| --- | --- | --- | --- | --- | --- | --- | --- | --- |
| Main | 36.65 | 20.62 | 32.83 | 93.12 | 0.98 | 11.59 | 24.90 | 52.21 |
| Repeated | 30.31 | 27.37 | 28.68 | 92.15 | 0.97 | 11.64 | 24.87 | 52.27 |

The fit over volume was repeated without an outer volume.

| Fit | B (GPa) | α volume (10⁻⁶/K) |
| --- | --- | --- |
| All volumes | 10.27 | 89.48 |
| Without the smallest | 10.52 | 86.31 |

| Value | Source | Arithmetic | Change |
| --- | --- | --- | --- |
| Volume expansion, first order (10⁻⁶/K) | supercell, mesh and strain | 92.15 − 93.12 | −0.97 |
| Volume expansion, first order (10⁻⁶/K) | the two theories | 89.48 − 93.12 | −3.64 |
| Volume expansion, quasi-harmonic over volume (10⁻⁶/K) | the two theories | 93.12 − 89.48 | 3.64 |
| Volume expansion, quasi-harmonic over volume (10⁻⁶/K) | the fit's range | 86.31 − 89.48 | −3.17 |
| Grüneisen parameter, αBV/Cv | supercell, mesh and strain | 0.97 − 0.98 | −0.01 |
| Grüneisen parameter, αBV/Cv | the two theories | −3.64 × 0.0105, which is BV/Cv in 10⁶ K | −0.04 |
| Cp (J/(K mol of atoms)) | supercell, mesh and strain | 24.87 − 24.90 | −0.03 |
| Cp (J/(K mol of atoms)) | the expansion's bar | 2 × 3.77/93.12 × 0.71, which is Cp − Cv | 0.06 |
| Vibrational entropy (J/(K mol of atoms)) | supercell, mesh and strain | 52.27 − 52.21 | 0.06 |
| Static bulk modulus (GPa) | supercell, mesh and strain | 11.64 − 11.59 | 0.05 |
| Bulk modulus, quasi-harmonic over volume (GPa) | the fit's range | 10.52 − 10.27 | 0.25 |

A value's bar is the root of the sum of the squares of its changes, and at least one in the last place that is printed.

### The polymorph's values

| At 300 K | Value | Error bar | The bar covers |
| --- | --- | --- | --- |
| Volume expansion, first order (10⁻⁶/K) | 93.1 | ±3.8 | supercell, mesh and strain; the two theories |
| Volume expansion, quasi-harmonic over volume (10⁻⁶/K) | 89.5 | ±4.8 | the two theories; the fit's range |
| Grüneisen parameter, αBV/Cv | 0.98 | ±0.04 | supercell, mesh and strain; the two theories |
| Cp (J/(K mol of atoms)) | 24.90 | ±0.07 | supercell, mesh and strain; the expansion's bar |
| Vibrational entropy (J/(K mol of atoms)) | 52.21 | ±0.06 | supercell, mesh and strain |
| Static bulk modulus (GPa) | 11.6 | ±0.1 | supercell, mesh and strain |
| Bulk modulus, quasi-harmonic over volume (GPa) | 10.3 | ±0.2 | the fit's range |
| Cp (J/(g K)) | 0.210 | ±0.001 | supercell, mesh and strain; the expansion's bar |
| Debye temperature of the hot limit, from the mean square frequency (K) | 238 | not calculated | nothing |

The linear expansion of S134 at 300 K, to first order and in 10⁻⁶/K, is:

| Run | Along a | Along b | Along c | Least principal value | Middle | Greatest |
| --- | --- | --- | --- | --- | --- | --- |
| Main | 36.7 | 20.6 | 32.8 | 16.8 | 34.2 | 42.1 |
| Repeated with other settings | 30.3 | 27.4 | 28.7 | 19.6 | 31.6 | 40.9 |

As a test, six supercells were drawn from the harmonic phonons' own distribution of displacements, with zero-point motion. This is the rms force that the harmonic constants miss in them, as a share of the whole, at the first of 100, 300 and 600 K where it passes 40%. A large share need not shift an element's mean frequency much.

| T (K) | All atoms of S134 | Li | Ag | In | I | Au |
| --- | --- | --- | --- | --- | --- | --- |
| 300 | 39% | 41% | 55% | 30% | 36% | 48% |
| 600 | 69% | 57% | 70% | 38% | 51% | 89% |

No bar covers anharmonicity beyond the quasi-harmonic level or the functional's error. In S134 69% of the rms force at 600 K isn't harmonic, so its values at that temperature and above are rough. For Ag in S134 55% of the rms force isn't harmonic at 300 K, so that element's motion is rough from there. No separate long-range electric term is added to the phonons, so the splitting of longitudinal from transverse optical modes is missing at Γ and rough near it. Values above room temperature assume that the phase survives.

## Powder patterns and thermal motion of polymorph S134

DFT here is VASP in r²SCAN+rVV10.

The phonons here are calculated in the learned interatomic potential that was used for the structure search.

A powder pattern is how a laboratory would recognise the phase. The lines' places follow from the cell by Bragg's law, λ = 2d sin θ, and their strengths from the structure factor F = Σ f·exp(−2π² g·U·g)·exp(2πi g·r), summed over the atoms. Here g is the reciprocal vector of length 1/d, r an atom's place, U its tensor of mean square displacements, and f its scattering strength. For X-rays f starts at the atomic number and falls with sin θ/λ, and for neutrons it's a fixed length, which doesn't grow with the atomic number. Both come from standard tables for neutral, natural atoms. The wavelength is set to λ = 1.5406 Å (copper Kα₁) throughout.

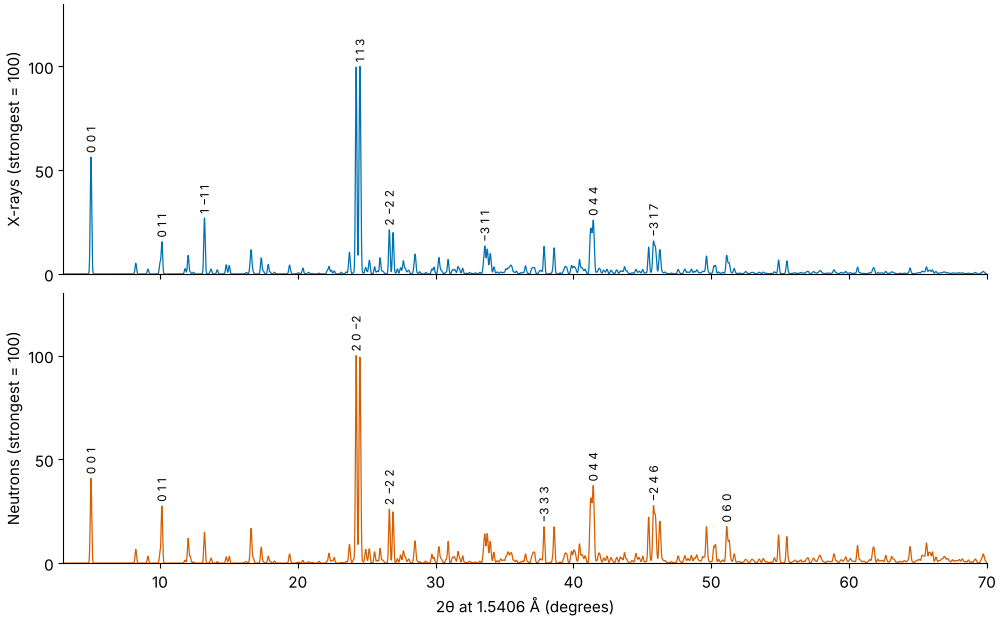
The calculated powder pattern of S134, for X-rays (top) and neutrons (bottom). Lines are given a full width of 0.12°, and some strong peaks are labelled, in the conventional cell of S134, by the reflection that adds the most at their top.

### Polymorph S134

DFT's static cell, in P1, has a = 7.965, b = 11.391 and c = 17.783 Å, with α = 93.8°, β = 97.7° and γ = 110.1°. The thermal strain comes from the learned potential's phonons in twelve strained cells. To first order it is the elastic compliance times Σ E·γ/V, where E is a mode's energy with its zero-point part, γ its Grüneisen tensor and V the volume. At 300 K that gives 1.13%, 0.68% and 1.01% along a, b and c. The cell then has a = 8.055, b = 11.468 and c = 17.963 Å, with α = 93.6°, β = 97.9° and γ = 109.9°, which is 2.9% larger in volume. The fractional coordinates are left as DFT's.

#### Thermal motion

An atom of mass m has U = Σ E·e·e*/(m·ω²), averaged over the mesh's wave vectors and summed over the branches, where E is a mode's energy with its zero-point part and e the atom's part of its eigenvector. These come from the learned potential's harmonic phonons, on a mesh of 12×8×4. A finite mesh misses a little of the longest waves' motion. At 300 K the distinct sites have the following, in Å², with B = 8π²U for the mean.

| Element and Wyckoff letter | x | y | z | Least U | Middle | Greatest | Mean U | B |
| --- | --- | --- | --- | --- | --- | --- | --- | --- |
| Li a | 0.2929 | 0.2027 | 0.9234 | 0.0454 | 0.0518 | 0.0569 | 0.0514 | 4.06 |
| Li a | 0.6432 | 0.8684 | 0.2598 | 0.0450 | 0.0536 | 0.0604 | 0.0530 | 4.18 |
| Li a | 0.9646 | 0.5266 | 0.5902 | 0.0461 | 0.0555 | 0.0584 | 0.0533 | 4.21 |
| Li a | 0.4840 | 0.8093 | 0.4868 | 0.0360 | 0.0501 | 0.0863 | 0.0575 | 4.54 |
| Ag a | 0.1243 | 0.3604 | 0.2596 | 0.0391 | 0.0488 | 0.0854 | 0.0578 | 4.56 |
| Ag a | 0.4685 | 0.0531 | 0.5958 | 0.0384 | 0.0475 | 0.0667 | 0.0509 | 4.02 |
| Ag a | 0.8563 | 0.3157 | 0.3671 | 0.0311 | 0.0442 | 0.0493 | 0.0415 | 3.28 |
| Ag a | 0.7980 | 0.6985 | 0.9249 | 0.0465 | 0.0579 | 0.0610 | 0.0551 | 4.35 |
| In a | 0.9631 | 0.0274 | 0.0867 | 0.0307 | 0.0334 | 0.0359 | 0.0333 | 2.63 |
| In a | 0.6183 | 0.3675 | 0.7576 | 0.0313 | 0.0332 | 0.0353 | 0.0333 | 2.63 |
| In a | 0.4597 | 0.5314 | 0.0885 | 0.0325 | 0.0334 | 0.0351 | 0.0337 | 2.66 |
| In a | 0.1335 | 0.8656 | 0.7632 | 0.0313 | 0.0331 | 0.0367 | 0.0337 | 2.66 |
| I a | 0.2049 | 0.4112 | 0.9614 | 0.0323 | 0.0440 | 0.0563 | 0.0442 | 3.49 |
| I a | 0.1349 | 0.1983 | 0.3757 | 0.0303 | 0.0403 | 0.0636 | 0.0447 | 3.53 |
| I a | 0.7959 | 0.0245 | 0.5547 | 0.0281 | 0.0409 | 0.0440 | 0.0377 | 2.97 |
| I a | 0.8757 | 0.2366 | 0.1197 | 0.0325 | 0.0455 | 0.0486 | 0.0422 | 3.33 |
| I a | 0.2943 | 0.0636 | 0.0441 | 0.0323 | 0.0396 | 0.0565 | 0.0428 | 3.38 |
| I a | 0.3433 | 0.2458 | 0.6367 | 0.0321 | 0.0347 | 0.0483 | 0.0384 | 3.03 |
| I a | 0.6763 | 0.4175 | 0.4711 | 0.0266 | 0.0369 | 0.0480 | 0.0372 | 2.93 |
| I a | 0.6309 | 0.2446 | 0.8851 | 0.0317 | 0.0458 | 0.0578 | 0.0451 | 3.56 |
| I a | 0.4551 | 0.3877 | 0.2072 | 0.0307 | 0.0324 | 0.0511 | 0.0381 | 3.00 |
| I a | 0.0327 | 0.0665 | 0.8002 | 0.0335 | 0.0411 | 0.0545 | 0.0430 | 3.40 |
| I a | 0.5772 | 0.0938 | 0.2765 | 0.0344 | 0.0357 | 0.0399 | 0.0367 | 2.89 |
| I a | 0.9463 | 0.3902 | 0.7150 | 0.0313 | 0.0440 | 0.0605 | 0.0453 | 3.57 |
| I a | 0.6920 | 0.9039 | 0.9653 | 0.0298 | 0.0443 | 0.0606 | 0.0449 | 3.55 |
| I a | 0.6550 | 0.7238 | 0.3798 | 0.0303 | 0.0363 | 0.0439 | 0.0368 | 2.91 |
| I a | 0.3201 | 0.6000 | 0.5661 | 0.0380 | 0.0400 | 0.0437 | 0.0406 | 3.20 |
| I a | 0.3733 | 0.7355 | 0.1343 | 0.0315 | 0.0466 | 0.0584 | 0.0455 | 3.59 |
| I a | 0.8005 | 0.5701 | 0.0553 | 0.0314 | 0.0374 | 0.0549 | 0.0412 | 3.26 |
| I a | 0.8815 | 0.7347 | 0.6371 | 0.0322 | 0.0375 | 0.0553 | 0.0417 | 3.29 |
| I a | 0.1888 | 0.8903 | 0.4747 | 0.0355 | 0.0389 | 0.0488 | 0.0411 | 3.24 |
| I a | 0.1385 | 0.7262 | 0.8830 | 0.0299 | 0.0413 | 0.0604 | 0.0439 | 3.47 |
| I a | 0.9753 | 0.9010 | 0.2127 | 0.0316 | 0.0437 | 0.0481 | 0.0411 | 3.25 |
| I a | 0.5354 | 0.5772 | 0.7940 | 0.0307 | 0.0374 | 0.0574 | 0.0418 | 3.30 |
| I a | 0.9654 | 0.5483 | 0.2907 | 0.0279 | 0.0366 | 0.0443 | 0.0362 | 2.86 |
| I a | 0.4738 | 0.9165 | 0.7271 | 0.0318 | 0.0399 | 0.0504 | 0.0407 | 3.21 |
| Au a | 0.2174 | 0.4117 | 0.4594 | 0.0399 | 0.0417 | 0.0652 | 0.0490 | 3.87 |
| Au a | 0.7094 | 0.2062 | 0.5016 | 0.0296 | 0.0404 | 0.0546 | 0.0415 | 3.28 |
| Au a | 0.4005 | 0.0045 | 0.3836 | 0.0360 | 0.0374 | 0.0519 | 0.0418 | 3.30 |
| Au a | 0.3081 | 0.6165 | 0.3404 | 0.0310 | 0.0432 | 0.0596 | 0.0446 | 3.52 |

| T (K) | Mean U of Li | Mean U of Ag | Mean U of In | Mean U of I | Mean U of Au |
| --- | --- | --- | --- | --- | --- |
| 0 | 0.0111 | 0.0034 | 0.0023 | 0.0028 | 0.0025 |
| 100 | 0.0221 | 0.0174 | 0.0115 | 0.0140 | 0.0149 |
| 200 | 0.0373 | 0.0343 | 0.0224 | 0.0276 | 0.0295 |
| 300 | 0.0538 | 0.0513 | 0.0335 | 0.0413 | 0.0442 |
| 400 | 0.0706 | 0.0684 | 0.0446 | 0.0550 | 0.0589 |
| 600 | 0.1048 | 0.1025 | 0.0668 | 0.0824 | 0.0883 |
| 900 | 0.1564 | 0.1537 | 0.1002 | 0.1236 | 0.1324 |

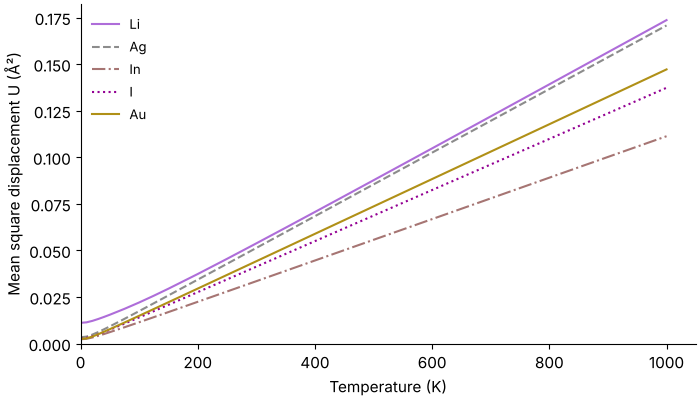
The harmonic mean square displacement along one direction in S134, averaged over directions and over each element's atoms. What remains at 0 K is zero-point motion.

#### The strongest X-ray line, worked through

For 1 1 3, d = 3.6326 Å, so 2θ = 24.49° and sin θ/λ = 0.1376 per Å. Each element's sum is over its atoms in the calculated cell of 40, and holds their phases and thermal factors.

| Element | f (electrons) | Sum, real part | Imaginary part |
| --- | --- | --- | --- |
| Li | 1.96 | −0.372 | 1.823 |
| Ag | 41.88 | −0.664 | 3.582 |
| In | 43.33 | −0.323 | 3.771 |
| I | 46.56 | −21.793 | −0.436 |
| Au | 72.38 | 0.151 | −0.151 |

Adding f times each sum gives |F| = 1084.6 electrons. The line's strength is |F|² times the number of equivalent reflections, 2, times the Lorentz and polarisation factor (1 + cos²2θ)/(sin²θ·cos θ) = 41.6. Neutrons have the same form without the factor 1 + cos²2θ.

#### Lines

From 2θ = 3.1° to 70°, 346 distinct reflections reach 1% of the strongest for X-rays or for neutrons. These are the 150 strongest. Reflections that overlap are listed apart.

| h k l | d (Å) | 2θ (°) | Equivalents | X-ray F (electrons) | X-ray strength (strongest = 100) | Neutron F (fm) | Neutron strength (strongest = 100) |
| --- | --- | --- | --- | --- | --- | --- | --- |
| 0 0 1 | 17.6662 | 5.00 | 2 | 207.4 | 92.2 | 20.8 | 67.0 |
| 0 1 0 | 10.7110 | 8.25 | 2 | 104.0 | 8.5 | 13.7 | 10.8 |
| 0 1 −1 | 9.6799 | 9.13 | 2 | 77.1 | 3.8 | 10.8 | 5.4 |
| 0 0 2 | 8.8331 | 10.01 | 2 | 127.3 | 8.6 | 13.7 | 7.3 |
| 0 1 1 | 8.7142 | 10.14 | 2 | 220.8 | 25.2 | 34.5 | 45.0 |
| 1 0 0 | 7.4658 | 11.84 | 2 | 83.4 | 2.6 | 5.1 | 0.7 |
| 1 0 −1 | 7.3384 | 12.05 | 2 | 200.3 | 14.6 | 27.0 | 19.6 |
| 0 1 −2 | 7.2478 | 12.20 | 2 | 65.0 | 1.5 | 14.2 | 5.3 |
| 1 −1 1 | 6.6850 | 13.23 | 2 | 382.6 | 44.2 | 33.1 | 24.5 |
| 0 1 2 | 6.4510 | 13.72 | 2 | 113.4 | 3.6 | 13.8 | 4.0 |
| 1 0 −2 | 6.2493 | 14.16 | 2 | 111.6 | 3.3 | 7.8 | 1.2 |
| −1 1 2 | 5.9755 | 14.81 | 2 | 173.4 | 7.2 | 16.6 | 4.9 |
| 0 0 3 | 5.8887 | 15.03 | 2 | 168.8 | 6.6 | 17.5 | 5.3 |
| 1 −2 0 | 5.3314 | 16.61 | 2 | 297.4 | 16.8 | 42.4 | 25.6 |
| 1 0 2 | 5.2771 | 16.79 | 2 | 63.3 | 0.7 | 16.1 | 3.6 |
| −1 2 1 | 5.1094 | 17.34 | 2 | 226.0 | 8.9 | 25.8 | 8.7 |
| 1 −2 1 | 5.0988 | 17.38 | 2 | 161.3 | 4.5 | 18.7 | 4.6 |
| 0 2 1 | 4.9650 | 17.85 | 2 | 129.5 | 2.7 | 10.7 | 1.4 |
| 1 1 −2 | 4.9606 | 17.87 | 2 | 171.0 | 4.8 | 18.1 | 4.0 |
| −1 2 2 | 4.5720 | 19.40 | 2 | 211.1 | 6.2 | 24.6 | 6.4 |
| 0 2 2 | 4.3571 | 20.37 | 2 | 157.2 | 3.1 | 14.3 | 2.0 |
| −2 1 1 | 4.0111 | 22.14 | 2 | 157.5 | 2.6 | 13.4 | 1.5 |
| 2 −1 0 | 3.9887 | 22.27 | 2 | 237.4 | 5.8 | 30.9 | 7.7 |
| 0 1 4 | 3.9231 | 22.65 | 2 | 151.4 | 2.3 | 23.7 | 4.4 |
| 0 2 3 | 3.7479 | 23.72 | 2 | 281.3 | 7.2 | 26.3 | 4.9 |
| 1 1 −4 | 3.7414 | 23.76 | 2 | 328.1 | 9.7 | 36.2 | 9.3 |
| 1 2 −2 | 3.6985 | 24.04 | 2 | 102.1 | 0.9 | 20.3 | 2.9 |
| 2 0 −2 | 3.6692 | 24.24 | 2 | 988.0 | 84.8 | 111.9 | 85.7 |
| −1 3 1 | 3.6681 | 24.24 | 2 | 953.3 | 78.9 | 107.2 | 78.5 |
| 1 1 3 | 3.6326 | 24.49 | 2 | 1084.6 | 100.0 | 122.1 | 100.0 |
| 0 2 −4 | 3.6239 | 24.55 | 2 | 1058.2 | 94.7 | 118.3 | 93.4 |
| 0 3 0 | 3.5703 | 24.92 | 2 | 223.6 | 4.1 | 35.4 | 8.1 |
| 1 2 1 | 3.5644 | 24.96 | 2 | 81.2 | 0.5 | 21.0 | 2.9 |
| 2 0 1 | 3.5329 | 25.19 | 2 | 296.1 | 7.0 | 34.3 | 7.5 |
| 1 −3 2 | 3.5261 | 25.24 | 2 | 202.9 | 3.3 | 18.0 | 2.1 |
| 0 1 −5 | 3.4799 | 25.58 | 2 | 270.8 | 5.7 | 38.1 | 9.0 |
| −1 3 2 | 3.4279 | 25.97 | 2 | 294.5 | 6.5 | 31.2 | 5.8 |
| 2 0 −3 | 3.4270 | 25.98 | 2 | 277.8 | 5.8 | 29.6 | 5.3 |
| 2 −2 2 | 3.3425 | 26.65 | 2 | 699.9 | 34.8 | 86.4 | 42.6 |
| −1 1 5 | 3.3093 | 26.92 | 2 | 684.3 | 32.6 | 85.1 | 40.5 |
| 1 2 2 | 3.2722 | 27.23 | 2 | 242.2 | 4.0 | 25.4 | 3.5 |
| 2 0 2 | 3.2464 | 27.45 | 2 | 191.6 | 2.5 | 24.7 | 3.3 |
| 0 2 4 | 3.2255 | 27.63 | 2 | 250.5 | 4.1 | 23.6 | 3.0 |
| 1 1 −5 | 3.2199 | 27.68 | 2 | 324.1 | 6.9 | 37.2 | 7.3 |
| 2 −3 0 | 3.2053 | 27.81 | 2 | 255.0 | 4.2 | 29.2 | 4.5 |
| −2 3 1 | 3.1761 | 28.07 | 2 | 198.4 | 2.5 | 23.9 | 3.0 |
| 2 −3 1 | 3.1319 | 28.48 | 2 | 301.8 | 5.6 | 42.0 | 8.9 |
| −1 3 3 | 3.1266 | 28.53 | 2 | 270.0 | 4.5 | 27.4 | 3.8 |
| 2 0 −4 | 3.1246 | 28.54 | 2 | 313.5 | 6.0 | 35.6 | 6.3 |
| 1 0 5 | 3.0025 | 29.73 | 2 | 261.3 | 3.8 | 38.6 | 6.9 |
| −2 2 4 | 2.9878 | 29.88 | 2 | 307.8 | 5.3 | 31.3 | 4.5 |
| 1 2 3 | 2.9554 | 30.22 | 2 | 353.4 | 6.8 | 39.0 | 6.8 |
| 0 3 −4 | 2.9522 | 30.25 | 2 | 328.9 | 5.9 | 36.1 | 5.8 |
| 0 3 3 | 2.9047 | 30.76 | 2 | 155.5 | 1.3 | 25.1 | 2.7 |
| 1 3 −1 | 2.8902 | 30.91 | 2 | 468.4 | 11.4 | 63.0 | 17.1 |
| −2 3 3 | 2.8636 | 31.21 | 2 | 197.2 | 2.0 | 24.7 | 2.6 |
| 1 2 −5 | 2.8265 | 31.63 | 2 | 325.8 | 5.2 | 45.2 | 8.4 |
| 2 0 −5 | 2.8160 | 31.75 | 2 | 220.5 | 2.4 | 27.9 | 3.2 |
| −1 4 1 | 2.7976 | 31.97 | 2 | 205.2 | 2.0 | 26.8 | 2.9 |
| 1 1 −6 | 2.7965 | 31.98 | 2 | 201.6 | 2.0 | 25.5 | 2.6 |
| 0 3 −5 | 2.6743 | 33.48 | 2 | 328.1 | 4.7 | 37.4 | 5.2 |
| −3 1 1 | 2.6681 | 33.56 | 2 | 500.4 | 10.9 | 56.7 | 11.9 |
| 2 −4 0 | 2.6657 | 33.59 | 2 | 482.1 | 10.1 | 52.2 | 10.0 |
| 2 2 0 | 2.6548 | 33.73 | 2 | 391.7 | 6.6 | 41.8 | 6.4 |
| 1 2 4 | 2.6538 | 33.75 | 2 | 390.5 | 6.5 | 53.4 | 10.4 |
| 0 4 −2 | 2.6510 | 33.78 | 2 | 417.6 | 7.5 | 45.3 | 7.5 |
| 2 0 4 | 2.6385 | 33.95 | 2 | 429.3 | 7.8 | 47.8 | 8.3 |
| 1 −3 5 | 2.6333 | 34.02 | 2 | 398.9 | 6.7 | 40.8 | 6.0 |
| −3 2 2 | 2.6188 | 34.21 | 2 | 236.5 | 2.3 | 38.2 | 5.2 |
| 2 1 3 | 2.6158 | 34.25 | 2 | 292.9 | 3.6 | 33.5 | 4.0 |
| −1 2 6 | 2.5815 | 34.72 | 2 | 189.5 | 1.4 | 30.3 | 3.2 |
| 2 −3 4 | 2.5463 | 35.22 | 2 | 238.9 | 2.2 | 38.0 | 4.9 |
| −2 1 6 | 2.5418 | 35.28 | 2 | 263.2 | 2.7 | 39.3 | 5.2 |
| 1 2 −6 | 2.5372 | 35.35 | 2 | 249.8 | 2.4 | 28.7 | 2.8 |
| 2 0 −6 | 2.5302 | 35.45 | 2 | 323.6 | 4.0 | 39.2 | 5.1 |
| 0 0 7 | 2.5237 | 35.54 | 2 | 283.9 | 3.1 | 31.7 | 3.3 |
| 1 1 −7 | 2.4566 | 36.55 | 2 | 292.2 | 3.1 | 34.8 | 3.8 |
| 3 −1 2 | 2.4288 | 36.98 | 2 | 267.6 | 2.5 | 32.7 | 3.3 |
| −2 3 5 | 2.4225 | 37.08 | 2 | 247.9 | 2.1 | 39.3 | 4.7 |
| 0 3 −6 | 2.4159 | 37.19 | 2 | 322.3 | 3.6 | 45.2 | 6.3 |
| 2 1 4 | 2.3906 | 37.59 | 2 | 253.9 | 2.2 | 29.9 | 2.7 |
| −3 3 3 | 2.3736 | 37.87 | 2 | 803.6 | 21.5 | 98.3 | 28.6 |
| 1 −1 7 | 2.3304 | 38.60 | 2 | 777.7 | 19.3 | 96.8 | 26.8 |
| 1 −5 1 | 2.2862 | 39.38 | 2 | 248.5 | 1.9 | 31.9 | 2.8 |
| −3 3 4 | 2.2591 | 39.87 | 2 | 416.6 | 5.2 | 50.5 | 6.9 |
| 1 −5 2 | 2.2515 | 40.01 | 2 | 286.5 | 2.4 | 36.9 | 3.6 |
| 2 3 −2 | 2.2467 | 40.10 | 2 | 261.1 | 2.0 | 42.4 | 4.8 |
| 3 −3 3 | 2.2283 | 40.45 | 2 | 560.8 | 9.0 | 67.1 | 11.8 |
| 2 −2 6 | 2.2213 | 40.58 | 2 | 273.0 | 2.1 | 31.6 | 2.6 |
| 2 3 −3 | 2.2074 | 40.85 | 2 | 253.9 | 1.8 | 33.6 | 2.9 |
| 3 1 1 | 2.1884 | 41.22 | 2 | 933.6 | 24.0 | 116.2 | 34.3 |
| 1 −5 3 | 2.1841 | 41.30 | 2 | 916.5 | 23.1 | 113.6 | 32.7 |
| 2 1 5 | 2.1811 | 41.36 | 2 | 236.5 | 1.5 | 37.8 | 3.6 |
| 0 4 4 | 2.1785 | 41.41 | 2 | 968.9 | 25.6 | 121.0 | 36.9 |
| 2 2 −6 | 2.1752 | 41.48 | 2 | 953.0 | 24.7 | 118.2 | 35.1 |
| 0 5 −1 | 2.1573 | 41.84 | 2 | 317.2 | 2.7 | 44.6 | 4.9 |
| 3 −2 4 | 2.1534 | 41.92 | 2 | 282.2 | 2.1 | 40.4 | 4.0 |
| −3 3 5 | 2.1282 | 42.44 | 2 | 259.4 | 1.7 | 32.6 | 2.6 |
| 0 1 8 | 2.1140 | 42.74 | 2 | 249.8 | 1.6 | 32.9 | 2.6 |
| 3 0 −6 | 2.0831 | 43.40 | 2 | 305.0 | 2.3 | 44.7 | 4.6 |
| 1 −1 8 | 2.0693 | 43.71 | 2 | 457.7 | 5.1 | 56.3 | 7.3 |
| 3 2 −1 | 2.0320 | 44.55 | 2 | 345.6 | 2.8 | 52.5 | 6.1 |
| 2 −2 7 | 2.0122 | 45.02 | 2 | 280.1 | 1.8 | 34.4 | 2.6 |
| 3 2 −3 | 2.0106 | 45.05 | 2 | 253.3 | 1.4 | 33.7 | 2.5 |
| 4 −2 0 | 1.9943 | 45.44 | 2 | 718.7 | 11.4 | 95.5 | 19.5 |
| 3 −5 1 | 1.9925 | 45.49 | 2 | 717.4 | 11.4 | 95.9 | 19.7 |
| −2 4 6 | 1.9798 | 45.79 | 2 | 726.2 | 11.5 | 96.8 | 19.8 |
| −4 1 2 | 1.9794 | 45.80 | 2 | 251.9 | 1.4 | 41.5 | 3.6 |
| −3 1 7 | 1.9788 | 45.82 | 2 | 680.8 | 10.1 | 88.9 | 16.7 |
| 3 −1 5 | 1.9755 | 45.90 | 2 | 759.4 | 12.5 | 100.5 | 21.2 |
| 2 −4 6 | 1.9725 | 45.97 | 2 | 728.8 | 11.5 | 96.3 | 19.5 |
| −2 5 4 | 1.9719 | 45.99 | 2 | 293.5 | 1.9 | 45.6 | 4.4 |
| −1 5 4 | 1.9698 | 46.04 | 2 | 261.6 | 1.5 | 34.5 | 2.5 |
| 0 2 8 | 1.9615 | 46.25 | 2 | 677.8 | 9.8 | 90.3 | 16.9 |
| 1 1 −9 | 1.9589 | 46.31 | 2 | 717.7 | 10.9 | 96.1 | 19.1 |
| 3 −4 5 | 1.8603 | 48.92 | 2 | 235.1 | 1.0 | 39.6 | 3.0 |
| 1 −1 9 | 1.8591 | 48.96 | 2 | 307.6 | 1.8 | 39.8 | 3.0 |
| −1 2 9 | 1.8443 | 49.38 | 2 | 270.3 | 1.3 | 44.8 | 3.7 |
| 4 0 −4 | 1.8346 | 49.65 | 2 | 585.3 | 6.2 | 82.8 | 12.6 |
| −2 6 2 | 1.8340 | 49.67 | 2 | 585.1 | 6.2 | 83.1 | 12.7 |
| 2 2 6 | 1.8163 | 50.19 | 2 | 569.1 | 5.7 | 82.2 | 12.2 |
| 0 4 −8 | 1.8119 | 50.32 | 2 | 560.3 | 5.5 | 81.0 | 11.8 |
| 3 3 −3 | 1.7856 | 51.11 | 2 | 610.1 | 6.3 | 84.0 | 12.4 |
| 0 6 0 | 1.7852 | 51.13 | 2 | 636.2 | 6.9 | 87.5 | 13.4 |
| 2 4 2 | 1.7822 | 51.22 | 2 | 570.4 | 5.5 | 79.2 | 11.0 |
| 1 5 −5 | 1.7791 | 51.31 | 2 | 589.8 | 5.8 | 83.1 | 12.0 |
| 3 −6 0 | 1.7771 | 51.37 | 2 | 249.1 | 1.0 | 40.2 | 2.8 |
| 2 1 8 | 1.6798 | 54.59 | 2 | 253.7 | 0.9 | 40.6 | 2.6 |
| 4 −4 4 | 1.6713 | 54.89 | 2 | 869.3 | 10.9 | 118.3 | 21.9 |
| −2 2 10 | 1.6547 | 55.49 | 2 | 838.4 | 9.9 | 114.5 | 20.1 |
| −5 3 5 | 1.5264 | 60.62 | 2 | 478.4 | 2.6 | 71.2 | 6.8 |
| −4 6 4 | 1.5261 | 60.63 | 2 | 422.5 | 2.1 | 61.1 | 5.0 |
| −5 5 1 | 1.5030 | 61.66 | 2 | 282.0 | 0.9 | 46.2 | 2.8 |
| 2 0 10 | 1.5013 | 61.74 | 2 | 543.7 | 3.3 | 79.6 | 8.3 |
| 1 −3 11 | 1.4994 | 61.83 | 2 | 538.9 | 3.2 | 79.3 | 8.2 |
| −4 4 8 | 1.4939 | 62.08 | 2 | 259.3 | 0.7 | 43.4 | 2.4 |
| 3 −3 9 | 1.4809 | 62.69 | 2 | 344.8 | 1.3 | 57.0 | 4.1 |
| 0 0 12 | 1.4722 | 63.10 | 2 | 332.5 | 1.2 | 55.1 | 3.8 |
| 2 6 −2 | 1.4451 | 64.42 | 2 | 613.4 | 3.8 | 88.9 | 9.7 |
| −5 4 6 | 1.4437 | 64.49 | 2 | 289.5 | 0.8 | 49.8 | 3.0 |
| 5 1 −1 | 1.4280 | 65.29 | 2 | 407.9 | 1.6 | 62.3 | 4.7 |
| 2 −8 2 | 1.4260 | 65.39 | 2 | 381.3 | 1.4 | 59.3 | 4.2 |
| 2 3 −11 | 1.4243 | 65.48 | 2 | 261.1 | 0.7 | 46.4 | 2.6 |
| −1 7 5 | 1.4224 | 65.58 | 2 | 366.6 | 1.3 | 54.7 | 3.6 |
| 4 2 4 | 1.4215 | 65.63 | 2 | 508.1 | 2.5 | 76.4 | 7.0 |
| 4 2 −8 | 1.4212 | 65.64 | 2 | 417.6 | 1.7 | 65.3 | 5.1 |
| 1 −7 7 | 1.4181 | 65.80 | 2 | 475.1 | 2.2 | 72.0 | 6.2 |
| 1 5 7 | 1.4161 | 65.90 | 2 | 483.4 | 2.2 | 73.2 | 6.4 |
| 2 4 −10 | 1.4132 | 66.06 | 2 | 511.4 | 2.5 | 76.7 | 7.0 |
| 4 0 −10 | 1.4080 | 66.34 | 2 | 357.9 | 1.2 | 52.1 | 3.2 |

### Limits

As a test, six supercells were drawn from the harmonic phonons' own distribution of displacements, with zero-point motion. This is the rms force that the harmonic constants miss in them, as a share of the whole, at the first of 100, 300 and 600 K where it passes 40%. A large share need not shift an element's mean frequency much.

| T (K) | All atoms of S134 | Li | Ag | In | I | Au |
| --- | --- | --- | --- | --- | --- | --- |
| 300 | 39% | 41% | 55% | 30% | 36% | 48% |
| 600 | 69% | 57% | 70% | 38% | 51% | 89% |

Texture, absorption, anomalous scattering and diffuse scattering are left out. Neutrons are strongly absorbed by natural In, and that absorption is left out. In S134 69% of the rms force at 600 K isn't harmonic, so its values at that temperature and above are rough. For Ag in S134 55% of the rms force isn't harmonic at 300 K, so that element's motion is rough from there. No separate long-range electric term is added to the phonons, so the splitting of longitudinal from transverse optical modes is missing at Γ and rough near it.
